# Simulated properties of Na15TaVSbO15, polymorph S10

The nominal charges in Na15TaVSbO15 are Na +1, Ta +5, V +5, Sb +5 and O -2. A structure search gave the polymorphs and their orderings their names. “The learned potential” is the interatomic potential of that search. These logs supplement a report on the compound, whose other calculations supply the inputs that aren't derived here.

S10, an ordered state, as relaxed in r²SCAN+rVV10 with no U, in fractional coordinates:
Cm; a 14.295, b 9.693, c 6.377, α 90.0, β 101.8, γ 90.0
Na 2a 0.150 0.500 0.794
Na 4b 0.170 0.830 0.305
Na 4b 0.019 0.682 0.471
Na 4b 0.176 0.803 0.814
Na 4b 0.014 0.670 0.984
Na 4b 0.840 0.161 0.124
Na 2a 0.844 0.500 0.171
Na 2a 0.483 0.500 0.452
Na 4b 0.841 0.832 0.633
Ta 2a 0.533 0.500 0.971
V 2a 0.857 0.500 0.725
Sb 2a 0.177 0.500 0.309
O 2a 0.666 0.500 0.035
O 4b 0.005 0.857 0.746
O 4b 0.001 0.862 0.174
O 2a 0.322 0.500 0.378
O 2a 0.782 0.500 0.477
O 4b 0.840 0.356 0.871
O 2a 0.973 0.500 0.696
O 4b 0.180 0.353 0.084
O 2a 0.031 0.500 0.244
O 4b 0.180 0.650 0.537
Na has 4 to 6 O at 2.25–2.62 Å; Ta has 5 O at 1.86–1.98 Å; V has 4 O at 1.70–1.72 Å; Sb has 6 O at 2.02–2.05 Å.
By those neighbours, the Na polyhedra share corners and edges with one another and form a three-dimensional network; no two Ta share an anion; no two V share an anion; no two Sb share an anion. All the bonds between cations and anions together form a three-dimensional network.

A calculation below may use another cell or other axes, or relax the structure again.

## Thermal expansion and heat capacity of polymorph S10

The phonons here are calculated in the learned interatomic potential that was used for the structure search.

A harmonic crystal doesn't expand. A real one does because its frequencies change with strain, so that straining it can lower the phonons' free energy at the cost of some elastic energy. Two routes are taken. The first expands to first order about the static structure, which gives every direction. The second finds the least of the free energy over several volumes, which also gives the bulk modulus against temperature, but it keeps the static shape of the cell at each volume. Neither includes the change of frequency that the phonons' own amplitudes bring.

### Polymorph S10

The structure (Cm, 33 atoms) was taken from DFT and relaxed again in the learned potential, since phonons need a structure at rest in the forces that are used. Its volume went from 13.104 to 13.336 Å³ per atom, a change of 1.8%, and the furthest that an atom moved within the cell was 0.155 Å. The conventional cell is then a = 14.435, b = 9.733 and c = 6.401 Å, with α = 90.0°, β = 101.8° and γ = 90.0°.

The force constants come from moving each of the 33 atoms of the primitive cell by ±0.02 Å along three axes, in a supercell of 396 atoms whose shortest repeat is 19.2 Å. On a mesh of 10×8×8 wave vectors, which avoids Γ, the frequencies reach 26.11 THz and average 9.26 THz. The lowest is 0.31 THz, so none is imaginary.

The mesh's modes are spread as follows, per atom of the crystal. Each mode is divided among the elements by their shares of its kinetic energy.

| Frequency (THz) | All | O | Na | V | Sb | Ta |
| --- | --- | --- | --- | --- | --- | --- |
| 0.00 to 0.87 | 0.0031 | 0.0008 | 0.0011 | 0.0002 | 0.0004 | 0.0006 |
| 0.87 to 1.74 | 0.0261 | 0.0062 | 0.0100 | 0.0010 | 0.0032 | 0.0057 |
| 1.74 to 2.61 | 0.0839 | 0.0188 | 0.0354 | 0.0036 | 0.0086 | 0.0175 |
| 2.61 to 3.48 | 0.1749 | 0.0423 | 0.0818 | 0.0118 | 0.0120 | 0.0271 |
| 3.48 to 4.35 | 0.1836 | 0.0403 | 0.1112 | 0.0111 | 0.0102 | 0.0108 |
| 4.35 to 5.22 | 0.2172 | 0.0415 | 0.1583 | 0.0064 | 0.0078 | 0.0033 |
| 5.22 to 6.09 | 0.2852 | 0.0498 | 0.2189 | 0.0035 | 0.0099 | 0.0031 |
| 6.09 to 6.96 | 0.2614 | 0.0479 | 0.2041 | 0.0029 | 0.0046 | 0.0017 |
| 6.96 to 7.83 | 0.2620 | 0.0541 | 0.2015 | 0.0020 | 0.0029 | 0.0015 |
| 7.83 to 8.70 | 0.2138 | 0.0457 | 0.1584 | 0.0013 | 0.0061 | 0.0024 |
| 8.70 to 9.57 | 0.1819 | 0.0641 | 0.1105 | 0.0013 | 0.0043 | 0.0017 |
| 9.57 to 10.44 | 0.0754 | 0.0546 | 0.0192 | 0.0005 | 0.0003 | 0.0007 |
| 10.44 to 11.31 | 0.1878 | 0.1588 | 0.0225 | 0.0030 | 0.0008 | 0.0026 |
| 11.31 to 12.18 | 0.1336 | 0.1114 | 0.0089 | 0.0087 | 0.0023 | 0.0023 |
| 12.18 to 13.05 | 0.0601 | 0.0509 | 0.0036 | 0.0017 | 0.0028 | 0.0012 |
| 13.05 to 13.92 | 0.1495 | 0.1336 | 0.0090 | 0.0005 | 0.0061 | 0.0002 |
| 13.92 to 14.80 | 0.0938 | 0.0876 | 0.0039 | 0.0003 | 0.0017 | 0.0004 |
| 14.80 to 15.67 | 0.0557 | 0.0523 | 0.0010 | 0.0001 | 0.0011 | 0.0012 |
| 15.67 to 16.54 | 0.0770 | 0.0711 | 0.0011 | 0.0002 | 0.0034 | 0.0011 |
| 16.54 to 17.41 | 0.0384 | 0.0349 | 0.0009 | 0.0001 | 0.0013 | 0.0011 |
| 17.41 to 18.28 | 0.0228 | 0.0202 | 0.0007 | 0.0001 | 0.0006 | 0.0013 |
| 18.28 to 19.15 | 0.0308 | 0.0294 | 0.0007 | 0.0000 | 0.0004 | 0.0002 |
| 19.15 to 20.02 | 0.0137 | 0.0125 | 0.0001 | 0.0002 | 0.0000 | 0.0009 |
| 20.02 to 20.89 | 0.0166 | 0.0153 | 0.0002 | 0.0001 | 0.0000 | 0.0010 |
| 22.63 to 23.50 | 0.0303 | 0.0286 | 0.0001 | 0.0007 | 0.0000 | 0.0009 |
| 23.50 to 24.37 | 0.0035 | 0.0026 | 0.0000 | 0.0009 | 0.0000 | 0.0000 |
| 24.37 to 25.24 | 0.0674 | 0.0519 | 0.0003 | 0.0151 | 0.0000 | 0.0001 |
| 25.24 to 26.11 | 0.0503 | 0.0362 | 0.0002 | 0.0138 | 0.0000 | 0.0001 |

#### Heat capacity and entropy

With x = hν/kT, a mode adds k·x²eˣ/(eˣ − 1)² to the heat capacity, k[x/(eˣ − 1) − ln(1 − e⁻ˣ)] to the entropy, and hν/2 + kT ln(1 − e⁻ˣ) to the free energy. These are averaged over the mesh, and given per atom. The mean square frequency is 115.12 THz², which corresponds to a Debye temperature of (h/k)·√(5⟨ν²⟩/3) = 665 K.

| T (K) | Free energy (meV) | Energy (meV) | Entropy (k) | Cv (k) | Cv (J/(g K)) |
| --- | --- | --- | --- | --- | --- |
| 0 | 57.43 | 57.43 | 0.0000 | 0.0000 | 0.0000 |
| 30 | 57.40 | 57.50 | 0.0366 | 0.1088 | 0.0318 |
| 40 | 57.35 | 57.64 | 0.0826 | 0.2217 | 0.0648 |
| 50 | 57.26 | 57.89 | 0.1466 | 0.3600 | 0.1052 |
| 75 | 56.72 | 59.08 | 0.3648 | 0.7447 | 0.2177 |
| 100 | 55.65 | 61.08 | 0.6298 | 1.1074 | 0.3238 |
| 125 | 53.99 | 63.81 | 0.9111 | 1.4152 | 0.4137 |
| 150 | 51.73 | 67.14 | 1.1922 | 1.6673 | 0.4875 |
| 200 | 45.42 | 75.17 | 1.7262 | 2.0375 | 0.5957 |
| 250 | 36.93 | 84.52 | 2.2091 | 2.2834 | 0.6676 |
| 300 | 26.46 | 94.74 | 2.6412 | 2.4511 | 0.7166 |
| 350 | 14.23 | 105.57 | 3.0284 | 2.5690 | 0.7511 |
| 400 | 0.42 | 116.83 | 3.3773 | 2.6542 | 0.7760 |
| 450 | −14.83 | 128.41 | 3.6937 | 2.7173 | 0.7944 |
| 500 | −31.37 | 140.22 | 3.9826 | 2.7651 | 0.8084 |
| 600 | −67.95 | 164.36 | 4.4931 | 2.8311 | 0.8277 |
| 700 | −108.61 | 188.95 | 4.9329 | 2.8732 | 0.8400 |
| 800 | −152.81 | 213.84 | 5.3185 | 2.9015 | 0.8483 |
| 900 | −200.15 | 238.93 | 5.6614 | 2.9214 | 0.8541 |
| 1000 | −250.29 | 264.17 | 5.9700 | 2.9358 | 0.8583 |

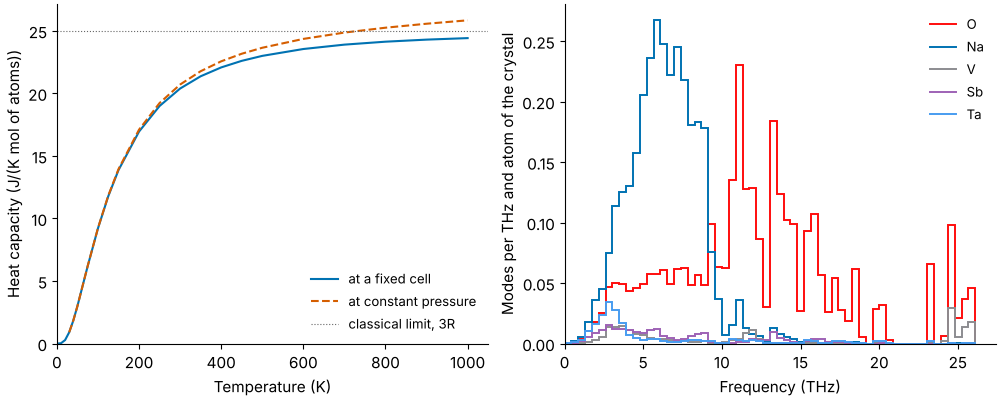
The lattice's heat capacity in S10 (left), and the density of the phonons from which it comes, divided among the elements by their shares of each mode's kinetic energy (right).

#### Stiffness

The cell was strained by ±0.6% in each of the six Voigt directions, with shears as engineering strains, and its atoms were relaxed each time. x, y and z are the Cartesian axes in which the conventional cell's unit vectors are a = (1.000, 0.000, 0.000), b = (0.000, 1.000, 0.000), c = (−0.205, 0.000, 0.979). Stresses are in GPa, and positive in tension.

| Strain | xx | yy | zz | yz | xz | xy | Energy (meV/atom) | Largest shift (Å) |
| --- | --- | --- | --- | --- | --- | --- | --- | --- |
| +xx | 0.424 | 0.185 | 0.175 | 0.000 | −0.026 | 0.000 | 0.107 | 0.057 |
| −xx | −0.462 | −0.189 | −0.175 | 0.000 | 0.013 | 0.000 | 0.113 | 0.061 |
| +yy | 0.184 | 0.688 | 0.140 | 0.000 | 0.029 | 0.000 | 0.174 | 0.007 |
| −yy | −0.190 | −0.716 | −0.156 | 0.000 | −0.028 | 0.000 | 0.179 | 0.007 |
| +zz | 0.172 | 0.141 | 0.686 | 0.000 | −0.024 | 0.000 | 0.172 | 0.025 |
| −zz | −0.175 | −0.155 | −0.701 | 0.000 | 0.030 | 0.000 | 0.174 | 0.029 |
| +yz | −0.002 | −0.006 | −0.005 | 0.197 | 0.001 | 0.023 | 0.050 | 0.008 |
| −yz | −0.002 | −0.006 | −0.005 | −0.197 | 0.001 | −0.023 | 0.050 | 0.008 |
| +xz | −0.022 | 0.027 | −0.027 | 0.000 | 0.218 | 0.000 | 0.056 | 0.006 |
| −xz | 0.019 | −0.030 | 0.028 | 0.000 | −0.222 | 0.000 | 0.056 | 0.006 |
| +xy | −0.001 | 0.001 | −0.002 | 0.023 | 0.001 | 0.207 | 0.053 | 0.006 |
| −xy | −0.001 | 0.001 | −0.002 | −0.023 | 0.001 | −0.207 | 0.053 | 0.006 |

Each column of the stiffness is the difference between two such stresses over 0.012. So C₁₁ = (0.424 − (−0.462))/0.012 = 73.8 GPa. Making the matrix symmetric and giving it the relaxed structure's symmetry changes no entry by more than 0.2 GPa.

| C (GPa) | xx | yy | zz | yz | xz | xy |
| --- | --- | --- | --- | --- | --- | --- |
| xx | 73.8 | 31.2 | 29.1 | 0.0 | −3.3 | 0.0 |
| yy | 31.2 | 117.0 | 24.6 | 0.0 | 4.7 | 0.0 |
| zz | 29.1 | 24.6 | 115.5 | 0.0 | −4.6 | 0.0 |
| yz | 0.0 | 0.0 | 0.0 | 32.8 | 0.0 | 3.8 |
| xz | −3.3 | 4.7 | −4.6 | 0.0 | 36.6 | 0.0 |
| xy | 0.0 | 0.0 | 0.0 | 3.8 | 0.0 | 34.4 |

Its least eigenvalue is 29.7 GPa, so it resists every strain. Its inverse is the compliance S, and one over the sum of S's upper left nine entries is the static bulk modulus under even pressure, 51.0 GPa.

#### Grüneisen parameters

The force constants were calculated again in each of the twelve strained cells. A mode with eigenvector e and angular frequency ω then has γᵢ = −⟨e|∂D/∂εᵢ|e⟩/(2ω²) = −∂ln ω/∂εᵢ, where D is the dynamical matrix, and its volume parameter is the mean of γ along x, y and z. The optical modes at Γ are these. Each tensor is given the relaxed structure's symmetry, since a supercell can have less. Modes within 0.005 THz share their mean. No separate long-range electric term is added to the phonons, so the splitting of longitudinal from transverse optical modes is missing at Γ and rough near it.

| Mode | THz | Mostly | γ xx | γ yy | γ zz | γ volume |
| --- | --- | --- | --- | --- | --- | --- |
| 4 | 2.30 | Na 63% | −10.19 | −2.55 | −9.87 | −7.54 |
| 5 | 2.45 | Na 41% | −4.43 | 1.30 | −2.40 | −1.85 |
| 6 | 2.80 | O 40% | 1.60 | 2.86 | −0.19 | 1.42 |
| 7 | 2.84 | Na 94% | 0.49 | −0.26 | −1.43 | −0.40 |
| 8 | 3.08 | O 40% | 0.61 | 4.02 | 2.86 | 2.50 |
| 9 | 3.40 | Na 69% | 0.60 | 1.44 | −0.17 | 0.62 |
| 10 | 3.45 | Na 45% | 1.69 | 2.95 | 2.78 | 2.47 |
| 11 | 3.63 | Na 64% | −0.82 | 0.02 | −1.96 | −0.92 |
| 12 | 3.67 | Na 64% | 0.87 | 1.40 | 1.47 | 1.25 |
| 13 | 3.89 | Na 58% | 1.98 | −0.22 | 1.45 | 1.07 |
| 14 | 3.98 | O 33% | 3.54 | 0.98 | −0.31 | 1.40 |
| 15 | 4.02 | Na 62% | 2.47 | 2.44 | 2.35 | 2.42 |
| 16 | 4.15 | Na 62% | 1.16 | 1.85 | 0.90 | 1.30 |
| 17 | 4.29 | Na 62% | 2.60 | 1.22 | 0.82 | 1.54 |
| 18 | 4.62 | Na 87% | 0.34 | 1.49 | 1.64 | 1.16 |
| 19 | 4.72 | Na 65% | 1.17 | 0.85 | −0.20 | 0.61 |
| 20 | 4.85 | Na 62% | 2.67 | 1.66 | 1.42 | 1.92 |
| 21 | 4.97 | Na 64% | 0.72 | 0.83 | 0.06 | 0.53 |
| 22 | 5.05 | Na 76% | 2.65 | 1.21 | 0.34 | 1.40 |
| 23 | 5.13 | Na 80% | 2.46 | 1.68 | 2.16 | 2.10 |
| 24 | 5.27 | Na 69% | 0.34 | 1.47 | 0.64 | 0.82 |
| 25 | 5.40 | Na 78% | 0.96 | 1.30 | 1.35 | 1.20 |
| 26 | 5.40 | Na 83% | 0.96 | 1.30 | 1.35 | 1.20 |
| 27 | 5.59 | Na 68% | 1.23 | 2.01 | 1.42 | 1.55 |
| 28 | 5.61 | Na 83% | 0.69 | 2.26 | 2.21 | 1.72 |
| 29 | 5.66 | Na 85% | 0.83 | 1.60 | 1.69 | 1.37 |
| 30 | 5.81 | Na 66% | 3.02 | 1.92 | 2.31 | 2.41 |
| 31 | 5.82 | Na 84% | 1.34 | 1.52 | 1.00 | 1.29 |
| 32 | 6.00 | Na 92% | 2.60 | 1.49 | 2.11 | 2.07 |
| 33 | 6.03 | Na 83% | 1.03 | 1.72 | 1.41 | 1.39 |
| 34 | 6.29 | Na 86% | 2.19 | 1.78 | 1.24 | 1.73 |
| 35 | 6.34 | Na 78% | 1.81 | 1.05 | 1.34 | 1.40 |
| 36 | 6.44 | Na 89% | 2.56 | 1.83 | 1.82 | 2.07 |
| 37 | 6.52 | Na 61% | 1.93 | 1.37 | 1.15 | 1.48 |
| 38 | 6.59 | Na 72% | 2.21 | 1.27 | 0.97 | 1.48 |
| 39 | 6.76 | Na 80% | 2.70 | 1.20 | 1.11 | 1.67 |
| 40 | 6.81 | Na 82% | 0.88 | 1.46 | 1.33 | 1.22 |
| 41 | 6.88 | Na 85% | 2.78 | 1.58 | 1.05 | 1.80 |
| 42 | 7.11 | Na 79% | 1.00 | 1.43 | 1.06 | 1.16 |
| 43 | 7.15 | Na 50% | 1.18 | 2.34 | 1.56 | 1.70 |
| 44 | 7.42 | Na 68% | 1.62 | 1.87 | 1.48 | 1.65 |
| 45 | 7.45 | Na 77% | 1.18 | 1.03 | 1.22 | 1.14 |
| 46 | 7.51 | Na 69% | 1.39 | 1.80 | 1.38 | 1.53 |
| 47 | 7.58 | Na 91% | 1.33 | 1.06 | 1.00 | 1.13 |
| 48 | 7.76 | Na 75% | 0.90 | 1.35 | 1.35 | 1.20 |
| 49 | 7.81 | Na 77% | 1.39 | 1.44 | 1.19 | 1.34 |
| 50 | 7.92 | Na 89% | 1.46 | 1.62 | 1.32 | 1.46 |
| 51 | 8.02 | Na 48% | 1.27 | 2.08 | 1.36 | 1.57 |
| 52 | 8.13 | Na 89% | 0.83 | 2.08 | 0.96 | 1.29 |
| 53 | 8.20 | Na 78% | 0.94 | 1.26 | 0.95 | 1.05 |
| 54 | 8.36 | Na 68% | 1.60 | 1.26 | 0.85 | 1.24 |
| 55 | 8.52 | Na 59% | 1.00 | 1.77 | 1.40 | 1.39 |
| 56 | 8.55 | Na 90% | 0.99 | 1.41 | 1.15 | 1.18 |
| 57 | 8.68 | Na 83% | 1.36 | 1.06 | 0.97 | 1.13 |
| 58 | 8.82 | Na 84% | 0.52 | 1.07 | 2.74 | 1.44 |
| 59 | 8.95 | Na 74% | −0.08 | 0.61 | 2.25 | 0.92 |
| 60 | 9.09 | Na 81% | 0.47 | 1.07 | 1.98 | 1.17 |
| 61 | 9.10 | O 58% | 0.04 | 2.33 | 1.75 | 1.37 |
| 62 | 9.28 | O 66% | 1.03 | 2.20 | 1.95 | 1.73 |
| 63 | 9.57 | O 58% | 1.82 | 1.48 | 0.49 | 1.26 |
| 64 | 9.63 | O 63% | 1.84 | 1.27 | 0.80 | 1.30 |
| 65 | 10.38 | O 90% | 1.19 | 0.72 | 1.04 | 0.98 |
| 66 | 10.55 | O 82% | 1.35 | 0.35 | 0.58 | 0.76 |
| 67 | 10.74 | O 88% | 0.29 | 1.09 | 0.76 | 0.71 |
| 68 | 10.87 | O 89% | 0.99 | 1.20 | 1.07 | 1.08 |
| 69 | 11.03 | O 80% | 0.35 | 1.50 | 1.29 | 1.05 |
| 70 | 11.13 | O 83% | 0.69 | 0.68 | 0.30 | 0.56 |
| 71 | 11.16 | O 81% | 2.41 | 0.36 | 0.24 | 1.01 |
| 72 | 11.18 | O 84% | 0.03 | 1.40 | 1.60 | 1.01 |
| 73 | 11.58 | O 82% | 1.05 | 0.45 | 0.37 | 0.62 |
| 74 | 11.67 | O 82% | 0.57 | 1.38 | 1.28 | 1.08 |
| 75 | 11.87 | O 78% | 0.60 | 0.59 | 0.43 | 0.54 |
| 76 | 11.93 | O 86% | −0.17 | 0.99 | 0.14 | 0.32 |
| 77 | 12.07 | O 84% | 0.55 | 0.95 | 1.49 | 1.00 |
| 78 | 12.68 | O 78% | 0.44 | 0.95 | 0.40 | 0.60 |
| 79 | 13.22 | O 89% | 0.95 | 0.63 | 0.41 | 0.66 |
| 80 | 13.46 | O 91% | 0.48 | 0.74 | 0.64 | 0.62 |
| 81 | 13.47 | O 94% | 0.85 | 0.66 | 1.10 | 0.87 |
| 82 | 13.62 | O 88% | 0.54 | 0.88 | 1.21 | 0.88 |
| 83 | 13.65 | O 91% | 0.61 | 0.75 | 0.55 | 0.64 |
| 84 | 13.93 | O 92% | 0.37 | 1.01 | 1.25 | 0.87 |
| 85 | 14.32 | O 94% | −0.21 | 0.59 | 0.82 | 0.40 |
| 86 | 14.74 | O 95% | −0.09 | 0.68 | 0.78 | 0.45 |
| 87 | 15.37 | O 94% | 0.31 | 1.29 | 1.08 | 0.89 |
| 88 | 15.56 | O 99% | 0.49 | 0.88 | 0.61 | 0.66 |
| 89 | 15.74 | O 92% | 0.37 | 1.11 | 0.38 | 0.62 |
| 90 | 16.08 | O 92% | 0.39 | 0.92 | 1.46 | 0.93 |
| 91 | 16.49 | O 93% | 0.34 | 0.44 | 0.69 | 0.49 |
| 92 | 17.23 | O 87% | 0.31 | 0.57 | 1.01 | 0.63 |
| 93 | 18.49 | O 97% | 0.58 | 0.61 | 0.83 | 0.67 |
| 94 | 20.05 | O 92% | 0.26 | 0.40 | 0.40 | 0.35 |
| 95 | 23.28 | O 95% | 0.17 | −0.05 | 0.04 | 0.06 |
| 96 | 24.36 | O 77% | 0.16 | 0.70 | 0.29 | 0.38 |
| 97 | 24.44 | O 65% | 0.27 | 0.59 | 0.36 | 0.41 |
| 98 | 25.09 | O 83% | 0.29 | 0.15 | 0.62 | 0.35 |
| 99 | 25.66 | O 71% | 0.59 | 0.22 | 0.34 | 0.38 |

Over the whole mesh, with the branches numbered by frequency at each wave vector:

| Branch | Range (THz) | Mean γ | Its standard deviation | Heat capacity at 300 K (k) | Mostly |
| --- | --- | --- | --- | --- | --- |
| 1 | 0.31 to 2.09 | −1.12 | 2.87 | 0.994 | Na 45% |
| 2 | 0.36 to 2.46 | 0.68 | 1.62 | 0.992 | Na 36% |
| 3 | 0.53 to 2.66 | −1.60 | 3.24 | 0.989 | Na 43% |
| 4 | 2.12 to 2.89 | −0.12 | 2.55 | 0.986 | Na 35% |
| 5 | 2.30 to 3.02 | −0.03 | 1.43 | 0.984 | Na 36% |
| 6 | 2.56 to 3.21 | −0.01 | 1.04 | 0.982 | Na 38% |
| 7 | 2.81 to 3.30 | 0.28 | 1.05 | 0.980 | Na 49% |
| 8 | 2.92 to 3.43 | 0.75 | 0.88 | 0.978 | Na 61% |
| 9 | 3.17 to 3.47 | 0.78 | 0.83 | 0.977 | Na 50% |
| 10 | 3.31 to 3.71 | 1.11 | 0.87 | 0.974 | Na 58% |
| 11 | 3.42 to 3.85 | 1.13 | 0.96 | 0.973 | Na 54% |
| 12 | 3.50 to 3.95 | 1.23 | 0.70 | 0.971 | Na 60% |
| 13 | 3.71 to 4.03 | 1.40 | 0.43 | 0.968 | Na 61% |
| 14 | 3.85 to 4.28 | 1.06 | 0.35 | 0.966 | Na 65% |
| 15 | 4.03 to 4.39 | 1.18 | 0.30 | 0.963 | Na 63% |
| 16 | 4.15 to 4.57 | 1.14 | 0.35 | 0.961 | Na 67% |
| 17 | 4.23 to 4.65 | 1.17 | 0.29 | 0.958 | Na 65% |
| 18 | 4.51 to 4.77 | 1.05 | 0.25 | 0.955 | Na 71% |
| 19 | 4.55 to 4.90 | 1.04 | 0.20 | 0.954 | Na 75% |
| 20 | 4.78 to 5.02 | 1.25 | 0.21 | 0.951 | Na 75% |
| 21 | 4.86 to 5.07 | 1.17 | 0.21 | 0.949 | Na 75% |
| 22 | 4.97 to 5.18 | 1.35 | 0.23 | 0.947 | Na 74% |
| 23 | 5.05 to 5.32 | 1.38 | 0.21 | 0.945 | Na 75% |
| 24 | 5.19 to 5.40 | 1.35 | 0.23 | 0.942 | Na 73% |
| 25 | 5.25 to 5.50 | 1.48 | 0.24 | 0.940 | Na 75% |
| 26 | 5.39 to 5.61 | 1.45 | 0.21 | 0.938 | Na 75% |
| 27 | 5.46 to 5.70 | 1.48 | 0.19 | 0.936 | Na 79% |
| 28 | 5.61 to 5.76 | 1.51 | 0.20 | 0.934 | Na 80% |
| 29 | 5.63 to 5.87 | 1.57 | 0.16 | 0.932 | Na 81% |
| 30 | 5.77 to 5.97 | 1.64 | 0.16 | 0.930 | Na 79% |
| 31 | 5.82 to 6.04 | 1.61 | 0.19 | 0.928 | Na 75% |
| 32 | 5.95 to 6.10 | 1.59 | 0.22 | 0.926 | Na 74% |
| 33 | 6.02 to 6.31 | 1.58 | 0.25 | 0.923 | Na 77% |
| 34 | 6.12 to 6.42 | 1.56 | 0.21 | 0.921 | Na 77% |
| 35 | 6.21 to 6.50 | 1.53 | 0.15 | 0.919 | Na 78% |
| 36 | 6.31 to 6.56 | 1.55 | 0.17 | 0.917 | Na 78% |
| 37 | 6.36 to 6.60 | 1.57 | 0.15 | 0.915 | Na 77% |
| 38 | 6.50 to 6.71 | 1.48 | 0.12 | 0.912 | Na 79% |
| 39 | 6.58 to 6.80 | 1.51 | 0.15 | 0.909 | Na 78% |
| 40 | 6.74 to 6.96 | 1.53 | 0.14 | 0.906 | Na 82% |
| 41 | 6.84 to 7.05 | 1.50 | 0.16 | 0.903 | Na 79% |
| 42 | 6.97 to 7.19 | 1.51 | 0.13 | 0.901 | Na 77% |
| 43 | 7.04 to 7.26 | 1.48 | 0.13 | 0.898 | Na 77% |
| 44 | 7.11 to 7.42 | 1.44 | 0.13 | 0.896 | Na 80% |
| 45 | 7.18 to 7.45 | 1.39 | 0.11 | 0.893 | Na 77% |
| 46 | 7.29 to 7.56 | 1.40 | 0.12 | 0.890 | Na 76% |
| 47 | 7.35 to 7.69 | 1.41 | 0.12 | 0.887 | Na 76% |
| 48 | 7.49 to 7.76 | 1.38 | 0.12 | 0.884 | Na 75% |
| 49 | 7.60 to 7.89 | 1.39 | 0.11 | 0.881 | Na 76% |
| 50 | 7.68 to 7.98 | 1.34 | 0.09 | 0.879 | Na 75% |
| 51 | 7.79 to 8.15 | 1.35 | 0.11 | 0.876 | Na 77% |
| 52 | 7.94 to 8.24 | 1.27 | 0.06 | 0.872 | Na 75% |
| 53 | 8.01 to 8.36 | 1.28 | 0.09 | 0.868 | Na 76% |
| 54 | 8.11 to 8.56 | 1.35 | 0.09 | 0.864 | Na 74% |
| 55 | 8.30 to 8.62 | 1.29 | 0.12 | 0.860 | Na 70% |
| 56 | 8.42 to 8.75 | 1.24 | 0.09 | 0.857 | Na 72% |
| 57 | 8.57 to 8.83 | 1.31 | 0.12 | 0.853 | Na 75% |
| 58 | 8.64 to 8.95 | 1.26 | 0.14 | 0.849 | Na 78% |
| 59 | 8.82 to 9.05 | 1.08 | 0.12 | 0.846 | Na 74% |
| 60 | 8.96 to 9.19 | 1.23 | 0.10 | 0.842 | Na 73% |
| 61 | 9.10 to 9.53 | 1.41 | 0.10 | 0.833 | O 55% |
| 62 | 9.29 to 9.58 | 1.44 | 0.14 | 0.829 | O 58% |
| 63 | 9.47 to 9.88 | 1.42 | 0.13 | 0.823 | O 61% |
| 64 | 9.63 to 10.03 | 1.46 | 0.09 | 0.817 | O 62% |
| 65 | 10.32 to 10.47 | 0.91 | 0.06 | 0.798 | O 89% |
| 66 | 10.43 to 10.74 | 0.82 | 0.04 | 0.792 | O 85% |
| 67 | 10.72 to 10.85 | 0.85 | 0.16 | 0.785 | O 86% |
| 68 | 10.81 to 10.98 | 0.85 | 0.15 | 0.781 | O 85% |
| 69 | 10.94 to 11.13 | 0.95 | 0.07 | 0.777 | O 84% |
| 70 | 11.01 to 11.18 | 0.90 | 0.07 | 0.773 | O 84% |
| 71 | 11.15 to 11.32 | 0.95 | 0.06 | 0.769 | O 83% |
| 72 | 11.19 to 11.54 | 0.79 | 0.06 | 0.765 | O 83% |
| 73 | 11.48 to 11.69 | 0.60 | 0.04 | 0.757 | O 84% |
| 74 | 11.69 to 11.93 | 0.66 | 0.23 | 0.750 | O 83% |
| 75 | 11.86 to 12.15 | 0.60 | 0.14 | 0.744 | O 82% |
| 76 | 11.93 to 12.31 | 0.62 | 0.15 | 0.736 | O 86% |
| 77 | 12.08 to 12.54 | 0.83 | 0.08 | 0.728 | O 85% |
| 78 | 12.58 to 13.24 | 0.69 | 0.05 | 0.707 | O 84% |
| 79 | 13.18 to 13.42 | 0.69 | 0.05 | 0.695 | O 88% |
| 80 | 13.31 to 13.52 | 0.69 | 0.05 | 0.690 | O 90% |
| 81 | 13.38 to 13.60 | 0.69 | 0.04 | 0.688 | O 90% |
| 82 | 13.42 to 13.78 | 0.74 | 0.07 | 0.683 | O 89% |
| 83 | 13.66 to 14.13 | 0.63 | 0.21 | 0.672 | O 91% |
| 84 | 13.91 to 14.35 | 0.63 | 0.21 | 0.663 | O 92% |
| 85 | 14.31 to 14.71 | 0.62 | 0.24 | 0.651 | O 95% |
| 86 | 14.65 to 15.01 | 0.70 | 0.19 | 0.640 | O 94% |
| 87 | 15.30 to 15.56 | 0.74 | 0.11 | 0.616 | O 93% |
| 88 | 15.51 to 15.88 | 0.69 | 0.09 | 0.607 | O 94% |
| 89 | 15.69 to 16.06 | 0.73 | 0.16 | 0.599 | O 93% |
| 90 | 16.01 to 16.63 | 0.81 | 0.08 | 0.584 | O 91% |
| 91 | 16.50 to 17.27 | 0.59 | 0.07 | 0.559 | O 92% |
| 92 | 17.05 to 18.31 | 0.57 | 0.03 | 0.534 | O 89% |
| 93 | 18.43 to 18.88 | 0.66 | 0.01 | 0.503 | O 96% |
| 94 | 19.77 to 20.60 | 0.36 | 0.01 | 0.451 | O 92% |
| 95 | 23.12 to 23.46 | 0.07 | 0.01 | 0.352 | O 94% |
| 96 | 24.32 to 24.55 | 0.39 | 0.01 | 0.319 | O 74% |
| 97 | 24.43 to 24.86 | 0.37 | 0.02 | 0.313 | O 79% |
| 98 | 25.08 to 25.62 | 0.36 | 0.01 | 0.295 | O 76% |
| 99 | 25.57 to 26.11 | 0.36 | 0.02 | 0.283 | O 72% |

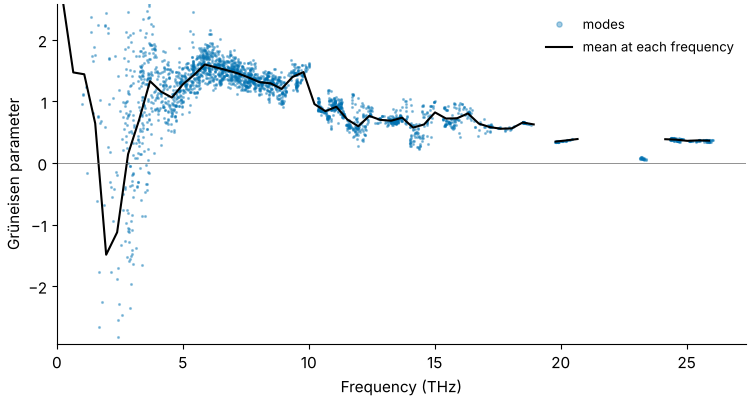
The volume Grüneisen parameters of 2,500 modes of S10 picked at random from the mesh, of which 28 lie outside the plot. A positive one softens as the crystal swells. Modes with a negative one hold 4.5% of the heat capacity at 300 K.

#### Expansion to first order

Warming at a fixed cell builds up a thermal pressure, positive in compression, whose slope with temperature is Σ c·γᵢ/V over the modes, where c is a mode's heat capacity. Letting the cell yield turns that into α = S·Σ c·γ/V. At 300 K, Cv = 2.4511 k per atom and V = 13.336 Å³ per atom, so Cv/V = 2.5375 MPa/K.

| Direction | γ, weighted by heat capacity | Thermal pressure's slope (MPa/K) | α (10⁻⁶/K) |
| --- | --- | --- | --- |
| xx | 0.924 | 2.345 | 19.39 |
| yy | 1.223 | 3.104 | 18.61 |
| zz | 0.945 | 2.397 | 12.11 |
| yz | 0.000 | 0.000 | 0.00 |
| xz | 0.063 | 0.159 | 5.21 |
| xy | 0.000 | 0.000 | 0.00 |

The first three add up to a volume coefficient of 50.1×10⁻⁶/K, and the shears are engineering strains. The tensor's principal values are 11.3, 18.6, 20.2×10⁻⁶/K. Zero-point motion alone swells the static cell by 1.18% in volume. The heat capacity at constant pressure adds T·V·α·C·α, which is 0.0386 k per atom at 300 K.

| T (K) | γ = αBV/Cv | α along a (10⁻⁶/K) | along b | along c | α volume | Volume over the static one (%) | Cp (J/(K mol of atoms)) |
| --- | --- | --- | --- | --- | --- | --- | --- |
| 30 | 0.072 | −0.87 | 1.27 | −0.42 | 0.16 | 1.183 | 0.905 |
| 40 | 0.360 | −0.74 | 2.40 | −0.32 | 1.62 | 1.183 | 1.843 |
| 50 | 0.585 | 0.21 | 3.62 | 0.08 | 4.27 | 1.186 | 2.994 |
| 75 | 0.879 | 4.24 | 6.73 | 1.79 | 13.29 | 1.208 | 6.199 |
| 100 | 0.984 | 8.24 | 9.50 | 3.73 | 22.11 | 1.252 | 9.229 |
| 125 | 1.020 | 11.37 | 11.76 | 5.47 | 29.31 | 1.317 | 11.813 |
| 150 | 1.031 | 13.68 | 13.54 | 6.93 | 34.88 | 1.398 | 13.942 |
| 200 | 1.027 | 16.64 | 16.04 | 9.06 | 42.49 | 1.593 | 17.095 |
| 250 | 1.017 | 18.34 | 17.59 | 10.45 | 47.13 | 1.818 | 19.222 |
| 300 | 1.007 | 19.39 | 18.61 | 11.38 | 50.11 | 2.061 | 20.701 |
| 350 | 0.999 | 20.07 | 19.29 | 12.01 | 52.11 | 2.317 | 21.764 |
| 400 | 0.993 | 20.55 | 19.77 | 12.46 | 53.51 | 2.581 | 22.555 |
| 450 | 0.988 | 20.88 | 20.12 | 12.79 | 54.52 | 2.852 | 23.161 |
| 500 | 0.985 | 21.13 | 20.38 | 13.03 | 55.27 | 3.126 | 23.639 |
| 600 | 0.980 | 21.47 | 20.73 | 13.37 | 56.29 | 3.684 | 24.346 |
| 700 | 0.976 | 21.68 | 20.95 | 13.58 | 56.93 | 4.251 | 24.852 |
| 800 | 0.974 | 21.82 | 21.10 | 13.72 | 57.36 | 4.822 | 25.241 |
| 900 | 0.972 | 21.91 | 21.20 | 13.82 | 57.65 | 5.397 | 25.559 |
| 1000 | 0.971 | 21.98 | 21.28 | 13.89 | 57.87 | 5.975 | 25.831 |

Under 30 K the mesh is too coarse for the few modes that count.

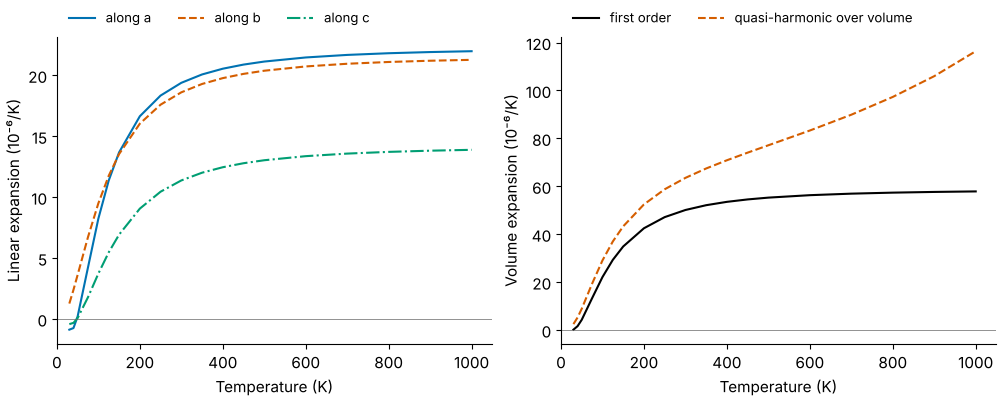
The coefficients of thermal expansion of S10, along the conventional cell's axes to first order (left) and of its volume (right). The quasi-harmonic curve ends where its least free energy leaves the volumes in the fit, or at 1,000 K.

#### The quasi-harmonic approximation over volume

At each of these volumes the cell's shape and the atoms were relaxed in the static potential, and the phonons were calculated again. Energies are in meV per atom, the static one being measured from the static minimum.

| Change (%) | Volume (Å³/atom) | Static energy | Static pressure (GPa) | Lowest mode (THz) | Mean (THz) | Phonons' free energy at 0 K | 300 K | 600 K | 900 K | In the fit |
| --- | --- | --- | --- | --- | --- | --- | --- | --- | --- | --- |
| −3.5 | 12.870 | 2.86 | 2.083 | 0.34 | 9.569 | 59.36 | 29.89 | −61.82 | −191.17 | yes |
| −2.0 | 13.070 | 0.89 | 1.100 | 0.32 | 9.425 | 58.47 | 28.24 | −64.78 | −195.50 | yes |
| −1.0 | 13.203 | 0.22 | 0.525 | 0.32 | 9.338 | 57.93 | 27.30 | −66.45 | −197.96 | yes |
| 0.0 | 13.336 | 0.00 | 0.000 | 0.31 | 9.257 | 57.43 | 26.46 | −67.95 | −200.15 | yes |
| 1.0 | 13.470 | 0.21 | −0.494 | 0.30 | 9.177 | 56.93 | 25.57 | −69.55 | −202.49 | yes |
| 2.0 | 13.603 | 0.81 | −0.961 | 0.29 | 9.098 | 56.44 | 24.66 | −71.19 | −204.90 | yes |
| 3.5 | 13.803 | 2.43 | −1.617 | 0.28 | 8.980 | 55.71 | 23.25 | −73.76 | −208.68 | yes |
| 5.0 | 14.003 | 4.83 | −2.226 | 0.27 | 8.864 | 54.99 | 21.77 | −76.48 | −212.69 | yes |
| 7.0 | 14.270 | 9.15 | −2.945 | 0.26 | 8.717 | 54.08 | 19.85 | −80.02 | −217.91 | yes |
| 9.5 | 14.603 | 16.14 | −3.744 | 0.23 | 8.542 | 52.99 | 17.41 | −84.54 | −224.58 | yes |

The static energy is fitted by a third-order Birch–Murnaghan curve, which gives the calculated pressures within 0.07 GPa, and the phonons' free energy by a parabola, which misses it at 300 K by at most 0.141 meV per atom. Their sum F is least at the equilibrium volume. There B = V·∂²F/∂V², α = (∂s/∂V)/B with s the entropy, and Cp = Cv + T·V·B·α².

| T (K) | Volume (Å³/atom) | B (GPa) | α volume (10⁻⁶/K) | The same to first order | Cp (J/(K mol of atoms)) |
| --- | --- | --- | --- | --- | --- |
| 0 | 13.5011 | 49.9 | 0.0 | 0.0 | 0.000 |
| 50 | 13.5028 | 49.8 | 8.9 | 4.3 | 3.085 |
| 75 | 13.5076 | 49.5 | 19.3 | 13.3 | 6.359 |
| 100 | 13.5158 | 49.2 | 29.1 | 22.1 | 9.423 |
| 125 | 13.5271 | 48.8 | 37.0 | 29.3 | 12.022 |
| 150 | 13.5405 | 48.4 | 43.3 | 34.9 | 14.157 |
| 200 | 13.5735 | 47.5 | 52.4 | 42.5 | 17.322 |
| 250 | 13.6112 | 46.5 | 58.8 | 47.1 | 19.465 |
| 300 | 13.6528 | 45.5 | 63.5 | 50.1 | 20.970 |
| 350 | 13.6979 | 44.5 | 67.4 | 52.1 | 22.069 |
| 400 | 13.7451 | 43.5 | 70.9 | 53.5 | 22.906 |
| 450 | 13.7949 | 42.5 | 74.0 | 54.5 | 23.569 |
| 500 | 13.8474 | 41.4 | 77.1 | 55.3 | 24.115 |
| 600 | 13.9588 | 39.3 | 83.3 | 56.3 | 24.998 |
| 700 | 14.0801 | 37.1 | 89.9 | 56.9 | 25.741 |
| 800 | 14.2123 | 34.8 | 97.3 | 57.4 | 26.445 |
| 900 | 14.3575 | 32.4 | 106.0 | 57.7 | 27.180 |
| 1000 | 14.5175 | 29.9 | 116.4 | 57.9 | 28.006 |

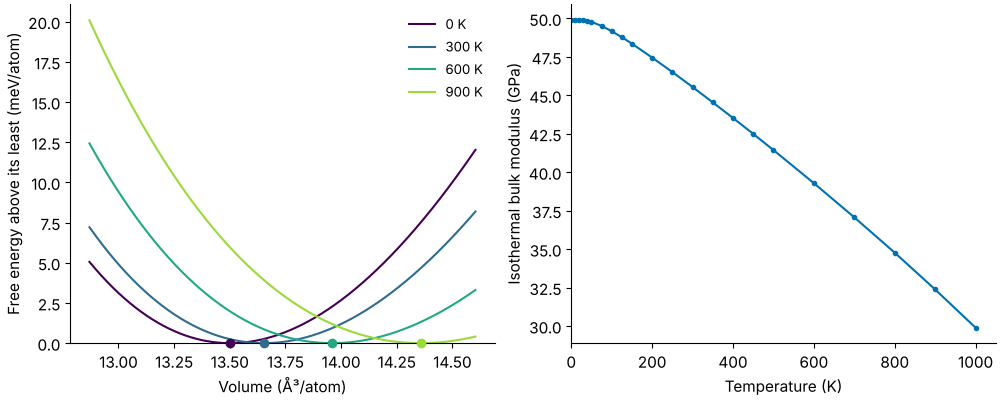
The fitted quasi-harmonic free energy of S10 against volume, each curve measured from its own lowest value, with a dot on each minimum that lies inside the range (left). The bulk modulus is the curvature at the minimum (right).

#### Error bars

The first-order calculation was repeated with a supercell of 198 atoms, a mesh of 6×6×6 and strains of ±1.0%. Its lowest mode is 0.45i THz. At 300 K the two runs give the following.

| Run | α along a (10⁻⁶/K) | along b | along c | α volume | γ = αBV/Cv | Static B (GPa) | Cp (J/(K mol of atoms)) | Entropy (J/(K mol of atoms)) |
| --- | --- | --- | --- | --- | --- | --- | --- | --- |
| Main | 19.39 | 18.61 | 11.38 | 50.11 | 1.01 | 51.00 | 20.70 | 21.96 |
| Repeated | 21.79 | 18.07 | 10.66 | 51.31 | 1.04 | 51.35 | 20.71 | 22.00 |

The fit over volume was repeated without an outer volume.

| Fit | B (GPa) | α volume (10⁻⁶/K) |
| --- | --- | --- |
| All volumes | 45.54 | 63.52 |
| Without the smallest | 44.44 | 63.67 |
| Without the largest | 45.79 | 62.91 |

| Value | Source | Arithmetic | Change |
| --- | --- | --- | --- |
| Volume expansion, first order (10⁻⁶/K) | supercell, mesh and strain | 51.31 − 50.11 | 1.20 |
| Volume expansion, first order (10⁻⁶/K) | the two theories | 63.52 − 50.11 | 13.41 |
| Volume expansion, quasi-harmonic over volume (10⁻⁶/K) | the two theories | 50.11 − 63.52 | −13.41 |
| Volume expansion, quasi-harmonic over volume (10⁻⁶/K) | the fit's range | 62.91 − 63.52 | −0.61 |
| Grüneisen parameter, αBV/Cv | supercell, mesh and strain | 1.04 − 1.01 | 0.03 |
| Grüneisen parameter, αBV/Cv | the two theories | 13.41 × 0.0201, which is BV/Cv in 10⁶ K | 0.27 |
| Cp (J/(K mol of atoms)) | supercell, mesh and strain | 20.71 − 20.70 | 0.01 |
| Cp (J/(K mol of atoms)) | the expansion's bar | 2 × 13.46/50.11 × 0.32, which is Cp − Cv | 0.17 |
| Vibrational entropy (J/(K mol of atoms)) | supercell, mesh and strain | 22.00 − 21.96 | 0.04 |
| Static bulk modulus (GPa) | supercell, mesh and strain | 51.35 − 51.00 | 0.35 |
| Bulk modulus, quasi-harmonic over volume (GPa) | the fit's range | 44.44 − 45.54 | −1.10 |

A value's bar is the root of the sum of the squares of its changes, and at least one in the last place that is printed.

### The polymorph's values

| At 300 K | Value | Error bar | The bar covers |
| --- | --- | --- | --- |
| Volume expansion, first order (10⁻⁶/K) | 50.1 | ±13.5 | supercell, mesh and strain; the two theories |
| Volume expansion, quasi-harmonic over volume (10⁻⁶/K) | 63.5 | ±13.4 | the two theories; the fit's range |
| Grüneisen parameter, αBV/Cv | 1.01 | ±0.27 | supercell, mesh and strain; the two theories |
| Cp (J/(K mol of atoms)) | 20.70 | ±0.17 | supercell, mesh and strain; the expansion's bar |
| Vibrational entropy (J/(K mol of atoms)) | 21.96 | ±0.04 | supercell, mesh and strain |
| Static bulk modulus (GPa) | 51.0 | ±0.3 | supercell, mesh and strain |
| Bulk modulus, quasi-harmonic over volume (GPa) | 45.5 | ±1.1 | the fit's range |
| Cp (J/(g K)) | 0.728 | ±0.006 | supercell, mesh and strain; the expansion's bar |
| Debye temperature of the hot limit, from the mean square frequency (K) | 665 | not calculated | nothing |

The linear expansion of S10 at 300 K, to first order and in 10⁻⁶/K, is:

| Run | Along a | Along b | Along c | Least principal value | Middle | Greatest |
| --- | --- | --- | --- | --- | --- | --- |
| Main | 19.4 | 18.6 | 11.4 | 11.3 | 18.6 | 20.2 |
| Repeated with other settings | 21.8 | 18.1 | 10.7 | 10.6 | 18.1 | 22.6 |

As a test, six supercells were drawn from the harmonic phonons' own distribution of displacements, with zero-point motion. This is the rms force that the harmonic constants miss in them, as a share of the whole, at the first of 100, 300 and 600 K where it passes 40%. A large share need not shift an element's mean frequency much.

| T (K) | All atoms of S10 | O | Na | V | Sb | Ta |
| --- | --- | --- | --- | --- | --- | --- |
| 600 | 37% | 38% | 49% | 24% | 23% | 22% |

No bar covers anharmonicity beyond the quasi-harmonic level or the functional's error. For Na in S10 49% of the rms force isn't harmonic at 600 K, so that element's motion is rough from there. No separate long-range electric term is added to the phonons, so the splitting of longitudinal from transverse optical modes is missing at Γ and rough near it. Values above room temperature assume that the phase survives.

## Powder patterns and thermal motion of polymorph S10

DFT here is VASP in r²SCAN+rVV10.

The phonons here are calculated in the learned interatomic potential that was used for the structure search.

A powder pattern is how a laboratory would recognise the phase. The lines' places follow from the cell by Bragg's law, λ = 2d sin θ, and their strengths from the structure factor F = Σ f·exp(−2π² g·U·g)·exp(2πi g·r), summed over the atoms. Here g is the reciprocal vector of length 1/d, r an atom's place, U its tensor of mean square displacements, and f its scattering strength. For X-rays f starts at the atomic number and falls with sin θ/λ, and for neutrons it's a fixed length, which doesn't grow with the atomic number. Both come from standard tables for neutral, natural atoms. The wavelength is set to λ = 1.5406 Å (copper Kα₁) throughout.

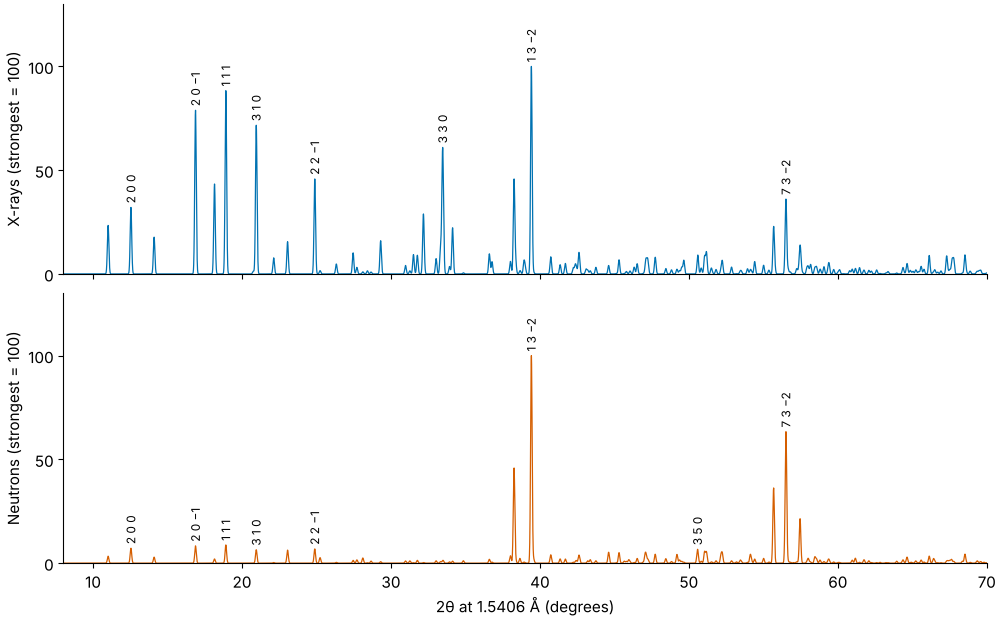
The calculated powder pattern of S10, for X-rays (top) and neutrons (bottom). Lines are given a full width of 0.12°, and some strong peaks are labelled, in the conventional cell of S10, by the reflection that adds the most at their top.

### Polymorph S10

DFT's static cell, in Cm, has a = 14.295, b = 9.693 and c = 6.377 Å, with α = 90.0°, β = 101.8° and γ = 90.0°. The thermal strain comes from the learned potential's phonons in twelve strained cells. To first order it is the elastic compliance times Σ E·γ/V, where E is a mode's energy with its zero-point part, γ its Grüneisen tensor and V the volume. At 300 K that gives 0.77%, 0.75% and 0.52% along a, b and c. The cell then has a = 14.404, b = 9.765 and c = 6.411 Å, with α = 90.0°, β = 101.8° and γ = 90.0°, which is 2.1% larger in volume. The fractional coordinates are left as DFT's.

#### Thermal motion

An atom of mass m has U = Σ E·e·e*/(m·ω²), averaged over the mesh's wave vectors and summed over the branches, where E is a mode's energy with its zero-point part and e the atom's part of its eigenvector. These come from the learned potential's harmonic phonons, on a mesh of 10×8×8. A finite mesh misses a little of the longest waves' motion. At 300 K the distinct sites have the following, in Å², with B = 8π²U for the mean.

| Element and Wyckoff letter | x | y | z | Least U | Middle | Greatest | Mean U | B |
| --- | --- | --- | --- | --- | --- | --- | --- | --- |
| O a | 0.1659 | 0.0000 | 0.0349 | 0.0058 | 0.0091 | 0.0097 | 0.0082 | 0.65 |
| O b | 0.5050 | 0.3573 | 0.7459 | 0.0061 | 0.0076 | 0.0134 | 0.0090 | 0.71 |
| O b | 0.5013 | 0.3618 | 0.1742 | 0.0064 | 0.0071 | 0.0130 | 0.0088 | 0.70 |
| O a | 0.8215 | 0.0000 | 0.3775 | 0.0060 | 0.0083 | 0.0089 | 0.0078 | 0.61 |
| O a | 0.2819 | 0.0000 | 0.4773 | 0.0065 | 0.0213 | 0.0224 | 0.0168 | 1.32 |
| O b | 0.3398 | 0.8557 | 0.8706 | 0.0068 | 0.0100 | 0.0119 | 0.0096 | 0.76 |
| O a | 0.4728 | 0.0000 | 0.6959 | 0.0070 | 0.0120 | 0.0149 | 0.0113 | 0.89 |
| O b | 0.6804 | 0.8530 | 0.0839 | 0.0054 | 0.0081 | 0.0093 | 0.0076 | 0.60 |
| O a | 0.5308 | 0.0000 | 0.2438 | 0.0076 | 0.0077 | 0.0088 | 0.0081 | 0.64 |
| O b | 0.6796 | 0.1500 | 0.5370 | 0.0056 | 0.0077 | 0.0086 | 0.0073 | 0.57 |
| Na a | 0.6496 | 0.0000 | 0.7941 | 0.0075 | 0.0090 | 0.0168 | 0.0111 | 0.88 |
| Na b | 0.6703 | 0.3297 | 0.3045 | 0.0077 | 0.0109 | 0.0147 | 0.0111 | 0.87 |
| Na b | 0.5192 | 0.1822 | 0.4710 | 0.0095 | 0.0124 | 0.0180 | 0.0133 | 1.05 |
| Na b | 0.6760 | 0.3031 | 0.8138 | 0.0091 | 0.0111 | 0.0115 | 0.0105 | 0.83 |
| Na b | 0.5139 | 0.1698 | 0.9842 | 0.0078 | 0.0094 | 0.0108 | 0.0093 | 0.74 |
| Na b | 0.3402 | 0.6606 | 0.1244 | 0.0094 | 0.0124 | 0.0190 | 0.0136 | 1.08 |
| Na a | 0.3436 | 0.0000 | 0.1710 | 0.0096 | 0.0153 | 0.0459 | 0.0236 | 1.86 |
| Na a | 0.9827 | 0.0000 | 0.4519 | 0.0073 | 0.0092 | 0.0104 | 0.0090 | 0.71 |
| Na b | 0.3412 | 0.3322 | 0.6333 | 0.0088 | 0.0105 | 0.0183 | 0.0125 | 0.99 |
| V a | 0.3570 | 0.0000 | 0.7248 | 0.0058 | 0.0063 | 0.0068 | 0.0063 | 0.50 |
| Sb a | 0.6769 | 0.0000 | 0.3092 | 0.0040 | 0.0043 | 0.0051 | 0.0045 | 0.35 |
| Ta a | 0.0331 | 0.0000 | 0.9710 | 0.0046 | 0.0048 | 0.0051 | 0.0049 | 0.38 |

| T (K) | Mean U of O | Mean U of Na | Mean U of V | Mean U of Sb | Mean U of Ta |
| --- | --- | --- | --- | --- | --- |
| 0 | 0.0035 | 0.0040 | 0.0016 | 0.0009 | 0.0009 |
| 100 | 0.0045 | 0.0054 | 0.0026 | 0.0017 | 0.0018 |
| 200 | 0.0067 | 0.0087 | 0.0044 | 0.0031 | 0.0033 |
| 300 | 0.0091 | 0.0123 | 0.0063 | 0.0045 | 0.0049 |
| 400 | 0.0117 | 0.0161 | 0.0083 | 0.0059 | 0.0064 |
| 600 | 0.0171 | 0.0237 | 0.0122 | 0.0088 | 0.0096 |
| 900 | 0.0253 | 0.0354 | 0.0183 | 0.0132 | 0.0144 |

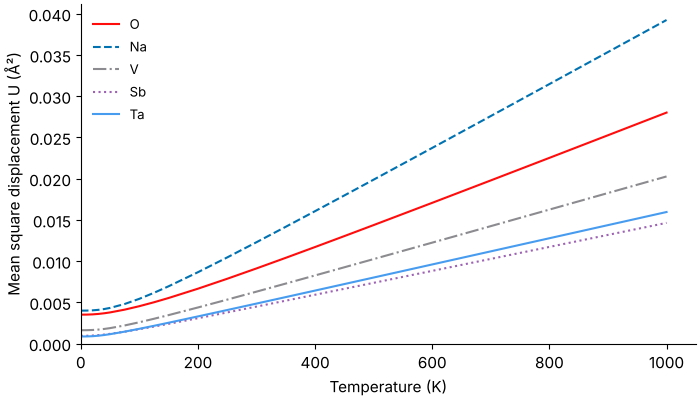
The harmonic mean square displacement along one direction in S10, averaged over directions and over each element's atoms. What remains at 0 K is zero-point motion.

#### The strongest X-ray line, worked through

For 1 3 −2, d = 2.2837 Å, so 2θ = 39.43° and sin θ/λ = 0.2189 per Å. Each element's sum is over its atoms in the calculated cell of 33, and holds their phases and thermal factors.

| Element | f (electrons) | Sum, real part | Imaginary part |
| --- | --- | --- | --- |
| O | 5.31 | 10.417 | 6.320 |
| Na | 8.07 | 12.755 | 5.304 |
| V | 16.41 | 0.817 | −0.537 |
| Sb | 39.85 | 0.918 | 0.354 |
| Ta | 60.32 | 0.825 | 0.531 |

Adding f times each sum gives |F| = 282.0 electrons. The line's strength is |F|² times the number of equivalent reflections, 4, times the Lorentz and polarisation factor (1 + cos²2θ)/(sin²θ·cos θ) = 14.9. Neutrons have the same form without the factor 1 + cos²2θ.

#### Lines

From 2θ = 3.1° to 70°, 167 distinct reflections reach 1% of the strongest for X-rays or for neutrons. These are the 150 strongest. Reflections that overlap are listed apart.

| h k l | d (Å) | 2θ (°) | Equivalents | X-ray F (electrons) | X-ray strength (strongest = 100) | Neutron F (fm) | Neutron strength (strongest = 100) |
| --- | --- | --- | --- | --- | --- | --- | --- |
| 1 1 0 | 8.0284 | 11.01 | 4 | 36.3 | 23.8 | 7.1 | 3.4 |
| 2 0 0 | 7.0511 | 12.54 | 2 | 68.5 | 32.6 | 16.7 | 7.2 |
| 0 0 1 | 6.2764 | 14.10 | 2 | 57.4 | 18.0 | 11.9 | 2.9 |
| 2 0 −1 | 5.2490 | 16.88 | 2 | 127.6 | 61.7 | 19.6 | 5.5 |
| 1 1 −1 | 5.2488 | 16.88 | 4 | 49.5 | 18.6 | 10.0 | 2.8 |
| 0 2 0 | 4.8827 | 18.15 | 2 | 116.2 | 44.1 | 12.7 | 2.0 |
| 1 1 1 | 4.6880 | 18.91 | 4 | 122.3 | 89.8 | 19.6 | 8.8 |
| 2 0 1 | 4.2756 | 20.76 | 2 | 23.0 | 1.3 | 2.2 | 0.0 |
| 3 1 0 | 4.2356 | 20.96 | 4 | 122.5 | 72.9 | 18.6 | 6.5 |
| 2 2 0 | 4.0142 | 22.13 | 4 | 42.7 | 7.9 | 4.2 | 0.3 |
| 3 1 −1 | 3.8541 | 23.06 | 4 | 44.8 | 8.0 | 12.8 | 2.6 |
| 0 2 1 | 3.8539 | 23.06 | 4 | 44.3 | 7.8 | 15.5 | 3.7 |
| 2 2 −1 | 3.5751 | 24.89 | 4 | 117.1 | 46.6 | 22.6 | 6.9 |
| 4 0 0 | 3.5255 | 25.24 | 2 | 31.5 | 1.6 | 20.2 | 2.7 |
| 4 0 −1 | 3.3820 | 26.33 | 2 | 56.9 | 4.9 | 7.9 | 0.4 |
| 3 1 1 | 3.2456 | 27.46 | 4 | 61.2 | 10.3 | 11.0 | 1.3 |
| 2 2 1 | 3.2166 | 27.71 | 4 | 34.6 | 3.2 | 12.0 | 1.6 |
| 1 3 0 | 3.1717 | 28.11 | 4 | 19.9 | 1.0 | 15.3 | 2.5 |
| 0 0 2 | 3.1382 | 28.42 | 2 | 34.8 | 1.5 | 6.1 | 0.2 |
| 1 1 −2 | 3.0450 | 29.31 | 4 | 82.4 | 16.3 | 8.5 | 0.7 |
| 1 3 −1 | 2.8845 | 30.98 | 4 | 44.2 | 4.2 | 10.9 | 1.1 |
| 4 2 0 | 2.8583 | 31.27 | 4 | 27.0 | 1.5 | 11.2 | 1.1 |
| 4 0 1 | 2.8370 | 31.51 | 2 | 96.1 | 9.5 | 6.9 | 0.2 |
| 1 1 2 | 2.8143 | 31.77 | 4 | 67.4 | 9.2 | 12.6 | 1.3 |
| 4 2 −1 | 2.7802 | 32.17 | 4 | 56.2 | 6.2 | 3.1 | 0.1 |
| 1 3 1 | 2.7800 | 32.17 | 4 | 96.5 | 18.3 | 2.3 | 0.0 |
| 3 1 −2 | 2.7770 | 32.21 | 4 | 55.8 | 6.1 | 4.9 | 0.2 |
| 5 1 0 | 2.7097 | 33.03 | 4 | 63.8 | 7.5 | 11.9 | 1.1 |
| 5 1 −1 | 2.6864 | 33.33 | 4 | 84.1 | 12.9 | 9.7 | 0.7 |
| 3 3 0 | 2.6761 | 33.46 | 4 | 163.0 | 47.9 | 8.3 | 0.5 |
| 2 0 2 | 2.6720 | 33.51 | 2 | 153.2 | 21.1 | 16.2 | 1.0 |
| 0 2 2 | 2.6399 | 33.93 | 4 | 45.8 | 3.7 | 9.1 | 0.6 |
| 4 0 −2 | 2.6245 | 34.14 | 2 | 154.8 | 20.7 | 9.2 | 0.3 |
| 2 2 −2 | 2.6244 | 34.14 | 4 | 33.6 | 2.0 | 9.3 | 0.6 |
| 4 2 1 | 2.4530 | 36.60 | 4 | 81.5 | 9.9 | 16.9 | 1.9 |
| 0 4 0 | 2.4414 | 36.78 | 2 | 90.6 | 6.0 | 12.4 | 0.5 |
| 6 0 −1 | 2.3650 | 38.02 | 2 | 43.6 | 1.3 | 26.6 | 2.2 |
| 3 3 1 | 2.3648 | 38.02 | 4 | 59.7 | 4.9 | 15.3 | 1.4 |
| 6 0 0 | 2.3504 | 38.26 | 2 | 261.5 | 46.0 | 123.6 | 45.9 |
| 2 2 2 | 2.3440 | 38.37 | 4 | 65.5 | 5.7 | 14.7 | 1.3 |
| 5 1 1 | 2.3275 | 38.65 | 4 | 26.6 | 0.9 | 19.6 | 2.3 |
| 4 2 −2 | 2.3117 | 38.93 | 4 | 67.3 | 5.9 | 9.1 | 0.5 |
| 2 4 0 | 2.3070 | 39.01 | 4 | 48.9 | 3.1 | 4.6 | 0.1 |
| 5 1 −2 | 2.2839 | 39.42 | 4 | 37.0 | 1.7 | 7.5 | 0.3 |
| 1 3 −2 | 2.2837 | 39.43 | 4 | 282.0 | 100.0 | 132.5 | 100.0 |
| 0 4 1 | 2.2753 | 39.58 | 4 | 24.8 | 0.8 | 18.2 | 1.9 |
| 2 4 −1 | 2.2136 | 40.73 | 4 | 84.7 | 8.4 | 27.4 | 4.0 |
| 1 3 2 | 2.1814 | 41.36 | 4 | 63.4 | 4.5 | 19.7 | 2.0 |
| 3 3 −2 | 2.1639 | 41.71 | 4 | 68.2 | 5.2 | 19.6 | 2.0 |
| 4 0 2 | 2.1378 | 42.24 | 2 | 74.3 | 3.0 | 13.3 | 0.4 |
| 5 3 0 | 2.1316 | 42.37 | 4 | 60.6 | 3.9 | 8.0 | 0.3 |
| 2 0 −3 | 2.1273 | 42.46 | 2 | 53.8 | 1.5 | 11.3 | 0.3 |
| 5 3 −1 | 2.1202 | 42.61 | 4 | 80.3 | 6.8 | 12.5 | 0.8 |
| 2 4 1 | 2.1201 | 42.61 | 4 | 35.6 | 1.3 | 21.1 | 2.2 |
| 6 2 0 | 2.1178 | 42.66 | 4 | 57.6 | 3.5 | 16.3 | 1.3 |
| 6 0 −2 | 2.0973 | 43.10 | 2 | 66.7 | 2.3 | 3.3 | 0.0 |
| 0 0 3 | 2.0921 | 43.21 | 2 | 58.6 | 1.8 | 21.5 | 1.1 |
| 1 1 −3 | 2.0843 | 43.38 | 4 | 39.1 | 1.6 | 18.7 | 1.7 |
| 6 0 1 | 2.0672 | 43.76 | 2 | 80.8 | 3.3 | 21.9 | 1.1 |
| 3 1 −3 | 2.0295 | 44.61 | 4 | 65.9 | 4.1 | 34.0 | 5.3 |
| 7 1 −1 | 1.9998 | 45.31 | 4 | 86.8 | 6.9 | 33.8 | 5.1 |
| 7 1 0 | 1.9731 | 45.96 | 4 | 2.1 | 0.0 | 19.0 | 1.6 |
| 1 1 3 | 1.9695 | 46.05 | 4 | 40.5 | 1.5 | 10.5 | 0.5 |
| 4 2 2 | 1.9583 | 46.33 | 4 | 61.5 | 3.3 | 8.8 | 0.3 |
| 2 2 −3 | 1.9503 | 46.53 | 4 | 76.1 | 5.0 | 23.2 | 2.3 |
| 5 3 1 | 1.9299 | 47.05 | 4 | 26.9 | 0.6 | 20.5 | 1.8 |
| 3 3 2 | 1.9288 | 47.08 | 4 | 34.7 | 1.0 | 21.5 | 1.9 |
| 6 2 −2 | 1.9271 | 47.12 | 4 | 55.4 | 2.6 | 3.8 | 0.1 |
| 0 4 2 | 1.9269 | 47.13 | 4 | 64.7 | 3.5 | 25.7 | 2.7 |
| 0 2 3 | 1.9230 | 47.23 | 4 | 87.1 | 6.4 | 17.6 | 1.3 |
| 6 2 1 | 1.9036 | 47.74 | 4 | 85.4 | 6.0 | 31.0 | 3.9 |
| 2 0 3 | 1.9028 | 47.76 | 2 | 64.9 | 1.7 | 11.4 | 0.3 |
| 5 1 2 | 1.8773 | 48.45 | 4 | 57.9 | 2.7 | 23.3 | 2.2 |
| 1 5 −1 | 1.8635 | 48.83 | 4 | 50.8 | 2.0 | 14.0 | 0.8 |
| 4 4 1 | 1.8505 | 49.20 | 4 | 55.0 | 2.3 | 33.0 | 4.2 |
| 7 1 −2 | 1.8443 | 49.37 | 4 | 46.7 | 1.7 | 19.9 | 1.5 |
| 5 1 −3 | 1.8392 | 49.52 | 4 | 57.4 | 2.5 | 14.5 | 0.8 |
| 1 5 1 | 1.8344 | 49.66 | 4 | 94.5 | 6.7 | 11.0 | 0.5 |
| 3 5 0 | 1.8036 | 50.57 | 4 | 49.0 | 1.7 | 32.9 | 4.0 |
| 2 4 2 | 1.8023 | 50.60 | 4 | 105.1 | 7.9 | 29.3 | 3.2 |
| 8 0 −1 | 1.7949 | 50.83 | 2 | 90.4 | 2.9 | 22.4 | 0.9 |
| 4 4 −2 | 1.7875 | 51.05 | 4 | 108.5 | 8.3 | 38.3 | 5.3 |
| 1 3 −3 | 1.7844 | 51.15 | 4 | 58.3 | 2.4 | 19.6 | 1.4 |
| 7 1 1 | 1.7832 | 51.19 | 4 | 111.0 | 8.6 | 34.1 | 4.2 |
| 2 2 3 | 1.7729 | 51.50 | 4 | 63.0 | 2.7 | 12.2 | 0.5 |
| 8 0 0 | 1.7628 | 51.82 | 2 | 80.2 | 2.2 | 25.2 | 1.1 |
| 3 1 3 | 1.7524 | 52.15 | 4 | 53.9 | 1.9 | 31.7 | 3.5 |
| 6 0 −3 | 1.7497 | 52.24 | 2 | 53.3 | 0.9 | 30.8 | 1.7 |
| 3 3 −3 | 1.7496 | 52.24 | 4 | 89.2 | 5.3 | 28.2 | 2.8 |
| 7 3 −1 | 1.7305 | 52.86 | 4 | 72.0 | 3.4 | 18.2 | 1.1 |
| 7 3 0 | 1.7131 | 53.44 | 4 | 43.2 | 1.2 | 19.7 | 1.3 |
| 3 5 1 | 1.6986 | 53.94 | 4 | 54.9 | 1.9 | 10.0 | 0.3 |
| 6 4 0 | 1.6932 | 54.12 | 4 | 54.3 | 1.8 | 34.1 | 3.8 |
| 8 2 −1 | 1.6847 | 54.42 | 4 | 100.0 | 6.1 | 24.5 | 2.0 |
| 1 5 −2 | 1.6678 | 55.02 | 4 | 84.8 | 4.3 | 26.8 | 2.3 |
| 8 2 0 | 1.6580 | 55.37 | 4 | 53.7 | 1.7 | 10.2 | 0.3 |
| 5 3 2 | 1.6492 | 55.69 | 4 | 196.8 | 22.3 | 107.2 | 36.3 |
| 6 2 −3 | 1.6471 | 55.77 | 4 | 72.1 | 3.0 | 6.9 | 0.2 |
| 0 6 0 | 1.6276 | 56.49 | 2 | 226.4 | 14.3 | 119.3 | 22.0 |
| 7 3 −2 | 1.6268 | 56.53 | 4 | 200.8 | 22.5 | 118.9 | 43.7 |
| 1 5 2 | 1.6267 | 56.53 | 4 | 51.5 | 1.5 | 12.3 | 0.5 |
| 5 3 −3 | 1.6232 | 56.66 | 4 | 64.1 | 2.3 | 7.7 | 0.2 |
| 4 4 2 | 1.6083 | 57.23 | 4 | 67.6 | 2.5 | 14.1 | 0.6 |
| 2 4 −3 | 1.6039 | 57.41 | 4 | 58.3 | 1.8 | 20.5 | 1.3 |
| 2 0 −4 | 1.6024 | 57.47 | 2 | 205.0 | 11.3 | 117.2 | 20.7 |
| 5 5 −1 | 1.6008 | 57.53 | 4 | 79.9 | 3.4 | 5.0 | 0.1 |
| 6 4 −2 | 1.5909 | 57.92 | 4 | 71.2 | 2.7 | 14.4 | 0.6 |
| 0 4 3 | 1.5886 | 58.01 | 4 | 78.1 | 3.2 | 27.2 | 2.2 |
| 7 3 1 | 1.5844 | 58.18 | 4 | 88.6 | 4.1 | 11.4 | 0.4 |
| 6 4 1 | 1.5776 | 58.45 | 4 | 65.9 | 2.2 | 30.2 | 2.7 |
| 1 1 −4 | 1.5747 | 58.57 | 4 | 72.6 | 2.7 | 24.3 | 1.7 |
| 3 3 3 | 1.5627 | 59.07 | 4 | 83.9 | 3.6 | 16.2 | 0.8 |
| 4 0 −4 | 1.5561 | 59.34 | 2 | 85.3 | 1.8 | 26.9 | 1.0 |
| 2 6 −1 | 1.5546 | 59.41 | 4 | 96.7 | 4.7 | 22.2 | 1.4 |
| 9 1 0 | 1.5471 | 59.72 | 4 | 66.4 | 2.2 | 14.1 | 0.6 |
| 7 1 2 | 1.5378 | 60.12 | 4 | 64.3 | 2.0 | 10.3 | 0.3 |
| 2 2 −4 | 1.5225 | 60.79 | 4 | 55.8 | 1.5 | 3.9 | 0.0 |
| 5 1 3 | 1.5185 | 60.97 | 4 | 70.7 | 2.3 | 22.8 | 1.4 |
| 5 5 1 | 1.5140 | 61.17 | 4 | 26.3 | 0.3 | 22.5 | 1.4 |
| 9 1 −2 | 1.5136 | 61.18 | 4 | 68.5 | 2.2 | 16.5 | 0.7 |
| 1 1 4 | 1.5074 | 61.46 | 4 | 65.7 | 2.0 | 11.1 | 0.3 |
| 2 4 3 | 1.5008 | 61.76 | 4 | 57.0 | 1.5 | 23.2 | 1.4 |
| 0 2 4 | 1.4938 | 62.08 | 4 | 62.6 | 1.8 | 20.6 | 1.1 |
| 5 1 −4 | 1.4902 | 62.25 | 4 | 55.6 | 1.4 | 10.3 | 0.3 |
| 4 2 −4 | 1.4826 | 62.60 | 4 | 66.4 | 2.0 | 10.2 | 0.3 |
| 8 4 −1 | 1.4461 | 64.37 | 4 | 84.4 | 3.0 | 24.6 | 1.5 |
| 8 2 −3 | 1.4407 | 64.64 | 4 | 89.2 | 3.3 | 27.8 | 2.0 |
| 9 1 1 | 1.4365 | 64.85 | 4 | 62.9 | 1.6 | 9.4 | 0.2 |
| 8 4 0 | 1.4292 | 65.23 | 4 | 67.0 | 1.8 | 20.7 | 1.1 |
| 6 4 −3 | 1.4222 | 65.59 | 4 | 63.0 | 1.6 | 11.3 | 0.3 |
| 3 5 −3 | 1.4221 | 65.59 | 4 | 73.0 | 2.1 | 21.8 | 1.2 |
| 8 0 2 | 1.4185 | 65.78 | 2 | 107.2 | 2.3 | 21.3 | 0.6 |
| 9 3 0 | 1.4119 | 66.13 | 4 | 100.0 | 3.9 | 17.9 | 0.8 |
| 7 5 −1 | 1.4118 | 66.13 | 4 | 79.2 | 2.5 | 32.4 | 2.6 |
| 4 6 1 | 1.4117 | 66.14 | 4 | 80.9 | 2.6 | 3.1 | 0.0 |
| 6 4 2 | 1.4064 | 66.42 | 4 | 23.5 | 0.2 | 28.5 | 2.0 |
| 7 3 2 | 1.4048 | 66.51 | 4 | 71.9 | 2.0 | 18.2 | 0.8 |
| 10 0 −2 | 1.3971 | 66.92 | 2 | 87.6 | 1.5 | 13.4 | 0.2 |
| 2 6 2 | 1.3900 | 67.31 | 4 | 120.6 | 5.5 | 5.4 | 0.1 |
| 5 3 3 | 1.3900 | 67.31 | 4 | 71.5 | 1.9 | 13.9 | 0.5 |
| 9 3 −2 | 1.3863 | 67.51 | 4 | 74.4 | 2.1 | 22.3 | 1.2 |
| 9 1 −3 | 1.3841 | 67.63 | 4 | 73.5 | 2.0 | 26.9 | 1.7 |
| 4 6 −2 | 1.3832 | 67.68 | 4 | 121.0 | 5.5 | 5.7 | 0.1 |
| 1 3 4 | 1.3815 | 67.78 | 4 | 115.2 | 5.0 | 15.7 | 0.6 |
| 10 2 −1 | 1.3813 | 67.79 | 4 | 71.9 | 1.9 | 10.5 | 0.3 |
| 7 1 −4 | 1.3682 | 68.53 | 4 | 75.9 | 2.1 | 12.5 | 0.4 |
| 5 3 −4 | 1.3682 | 68.53 | 4 | 102.0 | 3.8 | 7.1 | 0.1 |
| 6 2 3 | 1.3681 | 68.53 | 4 | 93.5 | 3.2 | 40.4 | 3.8 |
| 5 5 −3 | 1.3517 | 69.48 | 4 | 64.3 | 1.5 | 9.7 | 0.2 |
| 1 7 1 | 1.3498 | 69.59 | 4 | 70.1 | 1.7 | 18.3 | 0.8 |

### Limits

As a test, six supercells were drawn from the harmonic phonons' own distribution of displacements, with zero-point motion. This is the rms force that the harmonic constants miss in them, as a share of the whole, at the first of 100, 300 and 600 K where it passes 40%. A large share need not shift an element's mean frequency much.

| T (K) | All atoms of S10 | O | Na | V | Sb | Ta |
| --- | --- | --- | --- | --- | --- | --- |
| 600 | 37% | 38% | 49% | 24% | 23% | 22% |

Texture, absorption, anomalous scattering and diffuse scattering are left out. For Na in S10 49% of the rms force isn't harmonic at 600 K, so that element's motion is rough from there. No separate long-range electric term is added to the phonons, so the splitting of longitudinal from transverse optical modes is missing at Γ and rough near it.
